# Simulated properties of TiMn2Se4O2, polymorph S18

The nominal charges in TiMn2Se4O2 are Ti +4, Mn +4, Se -2 and O -2. A structure search gave the polymorphs and their orderings their names. “The learned potential” is the interatomic potential of that search. Our DFT code, like VASP, is a plane-wave DFT code. These logs supplement a report on the compound, whose other calculations supply the inputs that aren't derived here.

S18, an ordered state, as relaxed in r²SCAN+rVV10 with no U, in fractional coordinates:
P-1; a 6.904, b 9.848, c 10.693, α 76.3, β 86.0, γ 74.8
Ti 2i 0.436 0.473 0.132
Ti 2i 0.562 0.522 0.366
Mn 2i 0.614 0.794 0.012
Mn 2i 0.037 0.635 0.320
Mn 2i 0.952 0.311 0.221
Mn 2i 0.387 0.205 0.487
Se 2i 0.030 0.601 0.032
Se 2i 0.754 0.029 0.966
Se 2i 0.675 0.762 0.261
Se 2i 0.329 0.228 0.235
Se 2i 0.828 0.073 0.248
Se 2i 0.160 0.904 0.254
Se 2i 0.963 0.384 0.431
Se 2i 0.752 0.025 0.470
O 2i 0.501 0.623 0.010
O 2i 0.487 0.380 0.492
O 2i 0.665 0.419 0.228
O 2i 0.327 0.571 0.269
Ti has 5 or 6 Se/O at 1.83–2.80 Å; Mn has 5 or 6 Se/O at 1.99–3.01 Å; Ti–Ti contacts of 2.88–2.91 Å; Se–Se contacts of 2.36–2.45 Å.
By those neighbours, the Ti polyhedra share edges with one another and form chains; the Mn polyhedra share corners and edges with one another and form sheets. All the bonds between cations and anions together form a three-dimensional network.

A calculation below may use another cell or other axes, or relax the structure again.

## Magnetism of TiMn2Se4O2, polymorph S18

These runs look for the magnetic ground state. They fix a Hubbard U, try several fillings of the open shells, and go on to compare spin orders where there are any to compare.

Starting structure, polymorph S18, as r²SCAN+rVV10 relaxed it
atoms  volume (Å³ an atom)
36     18.935

Our DFT code, linear response in r²SCAN+U, polymorph S18, in a first state, with U in = Mn 4.0 eV, cell repeated 1×1×1
Crystal: 36 atoms, lattice volume = 681.671 Å³
Mn (atom 12 and its equivalents): n₀ = 5.2027, χ₀ = -0.0739 eV⁻¹, χ = -0.0568 eV⁻¹, U = 4.079 eV
Mn (atom 13 and its equivalents): n₀ = 5.2102, χ₀ = -0.0760 eV⁻¹, χ = -0.0583 eV⁻¹, U = 3.978 eV
Mn (atom 14 and its equivalents): n₀ = 5.2231, χ₀ = -0.1010 eV⁻¹, χ = -0.0679 eV⁻¹, U = 4.809 eV
Mn (atom 15 and its equivalents): n₀ = 5.1970, χ₀ = -0.0710 eV⁻¹, χ = -0.0554 eV⁻¹, U = 3.957 eV

Our DFT code, linear response in r²SCAN+U, polymorph S18, in the lowest state of the search below, with U in = Mn 4.21 eV, cell repeated 1×1×1
Crystal: 36 atoms, lattice volume = 681.671 Å³
Mn (atom 12 and its equivalents): n₀ = 5.1988, χ₀ = -0.0711 eV⁻¹, χ = -0.0553 eV⁻¹, U = 4.035 eV
Mn (atom 13 and its equivalents): n₀ = 5.2060, χ₀ = -0.0733 eV⁻¹, χ = -0.0568 eV⁻¹, U = 3.943 eV
Mn (atom 14 and its equivalents): n₀ = 5.2192, χ₀ = -0.0969 eV⁻¹, χ = -0.0662 eV⁻¹, U = 4.775 eV
Mn (atom 15 and its equivalents): n₀ = 5.1931, χ₀ = -0.0684 eV⁻¹, χ = -0.0540 eV⁻¹, U = 3.915 eV



Occupation-matrix control in r²SCAN+U, polymorph S18, Mn with 3 electrons: 12 of 12 starts converged, and the lowest 10 end within 1 meV an ion of each other
above lowest (eV an ion)  gap (eV)  moments (μB)
0.0000                    0.00      Mn |m| 3.95 to 4.07 Se |m| 0.00 to 0.13

Our DFT code, U-ramping in r²SCAN+U, polymorph S18 (some columns)
ramp step   1: up U = 0.0000 eV  F+E_penalty+E_count = -133477.19711136 eV  (n_scf = 28, accepted)
ramp step   2: up U = 0.2500 eV  F+E_penalty+E_count = -133476.73543333 eV  (n_scf = 13, accepted)
ramp step   3: up U = 0.5000 eV  F+E_penalty+E_count = -133476.28809058 eV  (n_scf = 13, accepted)
ramp step   4: up U = 1.0000 eV  F+E_penalty+E_count = -133475.43411944 eV  (n_scf = 14, accepted)
ramp step   5: up U = 1.5000 eV  F+E_penalty+E_count = -133474.63076442 eV  (n_scf = 14, accepted)
ramp step   6: up U = 2.2500 eV  F+E_penalty+E_count = -133473.51164738 eV  (n_scf = 14, accepted)
ramp step   7: up U = 3.0000 eV  F+E_penalty+E_count = -133472.48465109 eV  (n_scf = 13, accepted)
ramp step   8: up U = 3.7500 eV  F+E_penalty+E_count = -133471.53925561 eV  (n_scf = 13, accepted)
ramp step   9: up U = 4.2100 eV  F+E_penalty+E_count = -133470.99604605 eV  (n_scf = 12, accepted)

The routes to the ground state at that U, polymorph S18. Each is named for its start, which the run is free to leave. The fillings tried have the nominal charge's count of electrons, or one within an electron of it. Where none of them beat the state that the search began with, an element's lowest filling is that state's
route                          E (eV)         gap (eV)  moments (μB)
lowest of all                  -133470.99415  0.0       Mn +4.07,+4.04,+3.95,+4.07,+4.07,+3.95,+4.04,+4.07 Se |m| 0.00 to 0.13
each element's lowest filling  -133470.99412  0.0       Mn +4.07,+4.04,+3.95,+4.07,+4.07,+3.95,+4.04,+4.07 Se |m| 0.00 to 0.13
Our code's search              -133470.99414  0.0       Mn +4.07,+4.04,+3.95,+4.07,+4.07,+3.95,+4.04,+4.07 Se |m| 0.00 to 0.13
U-ramping                      -133470.99414  0.0       Mn +4.07,+4.04,+3.95,+4.07,+4.07,+3.95,+4.04,+4.07 Se |m| 0.00 to 0.13

The state that goes on, after relaxation of the cell and atoms in r²SCAN+U+D4, polymorph S18
state      atoms  volume (Å³ an atom)  space group  E (eV)         gap (eV)  moments (μB)
filling 1  36     19.77                P-1          -133475.70707  0.0       Mn +4.17,+4.11,+4.08,+4.17,+4.17,+4.08,+4.11,+4.17 Se |m| 0.00 to 0.17

The primitive cell to which the supercells and wavevectors below refer, and its spins, polymorph S18
a =   6.9774   0.0175  -0.0037  (Å; length 6.977)
b =   2.6258   9.7461  -0.0579  (Å; length 10.094)
c =   0.7239   2.3171  10.4594  (Å; length 10.737)
element  fractional position   moment (μB)
Mn       0.6156 0.7912 0.0153  +4.17
Mn       0.0349 0.6359 0.3154  +4.11
Mn       0.9534 0.3061 0.2189  +4.08
Mn       0.3828 0.2096 0.4845  +4.17
Mn       0.6178 0.7909 0.5149  +4.17
Mn       0.0468 0.6948 0.7805  +4.08
Mn       0.9651 0.3651 0.6841  +4.11
Mn       0.3846 0.2095 0.9842  +4.17

Collinear spin orders in r²SCAN+U, polymorph S18: the lowest 14 of 35, each against parallel spins in its own supercell (rows of the matrix on the primitive cell)
supercell    spins             above parallel (meV a primitive cell)  gap (eV)
100/020/001  ddddddduuddddddd  45.022                                 0.00
100/010/001  udduuddu          54.323                                 0.00
100/020/001  dddddddduuuuuuuu  56.597                                 0.00
100/010/001  uuudduuu          60.182                                 0.00
200/010/001  dudududuuduuudud  74.720                                 0.00
100/010/001  uddddddu          93.527                                 0.00
100/010/001  uuuduudd          94.443                                 0.00
200/010/001  dduudduuuudduudd  100.079                                0.00
100/010/001  uuuuduud          105.285                                0.00
100/010/001  uuuddudu          108.825                                0.00
100/010/001  uddduduu          121.184                                0.00
101/010/002  dudududuudududud  122.620                                0.00
100/010/001  uduuuudu          133.148                                0.00
101/011/002  udududuududududd  135.814                                0.00

The order that is called the lowest from here on, polymorph S18
uuuuuuuu in 100/010/001

Heisenberg fit, E = −Σ J s·s′ over pairs of unit spins within 7.0 Å, polymorph S18: 35 orders, rms energy 232.806 meV, rms miss of an order that is left out 103.949 meV
pair   distance (Å)  pairs a cell  J (meV)         error (meV)
Mn–Mn  3.71–3.71     2             1.933           8.586
Mn–Mn  3.86–3.88     4             0.007           6.124
Mn–Mn  4.05–4.06     4             9.461           5.768
Mn–Mn  4.25–4.25     2             -1.103          8.487
Mn–Mn  4.37–4.40     3             13.206          7.086
Mn–Mn  4.92–4.92     4             -0.634          5.515
Mn–Mn  5.17–5.25     4             12.984          4.587
Mn–Mn  5.35–5.44     8             5.228           2.676
Mn–Mn  5.55–5.64     3             not determined
Mn–Mn  6.10–6.10     2             not determined
Mn–Mn  6.27–6.37     5             not determined
Mn–Mn  6.38–6.38     3             not determined
Mn–Mn  6.49–6.57     6             not determined
Mn–Mn  6.65–6.65     2             not determined
Mn–Mn  6.79–6.88     5             not determined
Mn–Mn  6.89–6.98     11            not determined

Our DFT code, HSE06, polymorph S18, the lowest order, run in supercell 100/020/001
Crystal: 72 atoms, lattice volume = 1423.432 Å³
Magnetization: 76.0000 μB (510.0000 up, 434.0000 down)
Absolute magnetization: 80.8016 μB (∫|ρ↑−ρ↓|, with the PAW one-centre terms)
E sigma→0 (E₀):  -266550.081937 eV

Our DFT code, HSE06, polymorph S18, a rival (ddddddduuddddddd in 100/020/001), run in supercell 100/020/001
Crystal: 72 atoms, lattice volume = 1423.432 Å³
Magnetization: -57.0000 μB (443.5000 up, 500.5000 down)
Absolute magnetization: 80.1904 μB (∫|ρ↑−ρ↓|, with the PAW one-centre terms)
E sigma→0 (E₀):  -266550.047176 eV

That rival above the lowest order, polymorph S18. It is the closest among the orders that fit one supercell with the lowest, kept their moments before the hybrid and differ from it in the fitted pairs' alignments. The hybrid's difference is rounded to a hundredth of a meV
functional  meV a primitive cell
r²SCAN+U    45.022
HSE06       17.380
a hybrid run here has next to no gap, so its net moment needn't follow its count of spins, and the difference can include a change of band filling

No Monte Carlo for polymorph S18, as the fit doesn't determine the couplings: it misses an order that is left out by over two fifths of the rms energy
range of the orders' energies, a spin, over k_B (K): 618

The lowest order after its own relaxation in r²SCAN+U+D4, polymorph S18
state         atoms  volume (Å³ an atom)  space group  E (eV)         gap (eV)  moments (μB)
lowest order  36     19.77                P-1          -133475.70707  0.0       Mn +4.17,+4.11,+4.08,+4.17,+4.17,+4.08,+4.11,+4.17 Se |m| 0.00 to 0.17



Our DFT code, the lowest of the runs with spin–orbit coupling, polymorph S18. Fully relativistic potentials give this energy a zero of its own
Magnetization: |M| = 38.4779 μB,  M = (+27.2985, -19.9461, -18.3711) μB
E sigma→0 (E₀):  -133406.748074 eV
--- Hubbard shell moments (per corrected site; Tr N in electrons; μ in μ_B) ---
  shell 0 (Mn): Tr N=5.1812  μ_S=(+3.3712, -2.4661, -2.2713)  μ_L=(+0.0033, -0.0016, -0.0016)  μ=(+3.3745, -2.4677, -2.2730)
  shell 1 (Mn): Tr N=5.1898  μ_S=(+3.3554, -2.4544, -2.2602)  μ_L=(+0.0020, -0.0018, -0.0028)  μ=(+3.3574, -2.4562, -2.2630)
  shell 2 (Mn): Tr N=5.1975  μ_S=(+3.3286, -2.4353, -2.2424)  μ_L=(+0.0030, -0.0026, -0.0017)  μ=(+3.3316, -2.4379, -2.2441)
  shell 3 (Mn): Tr N=5.1772  μ_S=(+3.3743, -2.4682, -2.2735)  μ_L=(+0.0031, -0.0014, -0.0021)  μ=(+3.3774, -2.4697, -2.2755)
  shell 4 (Mn): Tr N=5.1773  μ_S=(+3.3743, -2.4682, -2.2734)  μ_L=(+0.0031, -0.0014, -0.0021)  μ=(+3.3774, -2.4696, -2.2755)
  (the other shells' lines are left out)

### Limits

An order is the lowest only among the collinear ones that were tried, and on the one state of the open shells that they started from. Any temperature is for classical spins with fitted couplings. For an open f shell that isn't half filled, those leave out the shell's large anisotropy, and the temperature is no prediction.

## Thermal expansion and heat capacity of polymorph S18

The phonons here are calculated in the learned interatomic potential that was used for the structure search.

A harmonic crystal doesn't expand. A real one does because its frequencies change with strain, so that straining it can lower the phonons' free energy at the cost of some elastic energy. Two routes are taken. The first expands to first order about the static structure, which gives every direction. The second finds the least of the free energy over several volumes, which also gives the bulk modulus against temperature, but it keeps the static shape of the cell at each volume. Neither includes the change of frequency that the phonons' own amplitudes bring.

### Polymorph S18

The structure (P-1, 36 atoms) was taken from DFT and relaxed again in the learned potential, since phonons need a structure at rest in the forces that are used. Its volume went from 18.935 to 18.981 Å³ per atom, a change of 0.2%, and the furthest that an atom moved within the cell was 0.050 Å. The conventional cell is then a = 6.891, b = 9.878 and c = 10.678 Å, with α = 76.8°, β = 86.2° and γ = 74.9°.

The force constants come from moving each of the 36 atoms of the primitive cell by ±0.02 Å along three axes, in a supercell of 2340 atoms whose shortest repeat is 37.2 Å. On a mesh of 10×8×6 wave vectors, which avoids Γ, the frequencies reach 21.59 THz and average 6.59 THz. The lowest is 0.20 THz, so none is imaginary.

The mesh's modes are spread as follows, per atom of the crystal. Each mode is divided among the elements by their shares of its kinetic energy.

| Frequency (THz) | All | O | Ti | Mn | Se |
| --- | --- | --- | --- | --- | --- |
| 0.00 to 0.72 | 0.0103 | 0.0006 | 0.0008 | 0.0023 | 0.0066 |
| 0.72 to 1.44 | 0.1448 | 0.0039 | 0.0054 | 0.0346 | 0.1008 |
| 1.44 to 2.16 | 0.2703 | 0.0066 | 0.0096 | 0.0757 | 0.1784 |
| 2.16 to 2.88 | 0.3081 | 0.0070 | 0.0104 | 0.0752 | 0.2155 |
| 2.88 to 3.60 | 0.3096 | 0.0101 | 0.0197 | 0.0658 | 0.2140 |
| 3.60 to 4.32 | 0.1862 | 0.0087 | 0.0185 | 0.0525 | 0.1065 |
| 4.32 to 5.04 | 0.3089 | 0.0323 | 0.0301 | 0.0946 | 0.1519 |
| 5.04 to 5.76 | 0.2360 | 0.0296 | 0.0319 | 0.0795 | 0.0949 |
| 5.76 to 6.48 | 0.1839 | 0.0340 | 0.0227 | 0.0784 | 0.0489 |
| 6.48 to 7.20 | 0.1252 | 0.0146 | 0.0078 | 0.0370 | 0.0659 |
| 7.20 to 7.92 | 0.1369 | 0.0240 | 0.0057 | 0.0140 | 0.0932 |
| 7.92 to 8.64 | 0.1131 | 0.0242 | 0.0148 | 0.0236 | 0.0505 |
| 8.64 to 9.36 | 0.0716 | 0.0359 | 0.0202 | 0.0135 | 0.0020 |
| 9.36 to 10.08 | 0.0639 | 0.0306 | 0.0207 | 0.0113 | 0.0012 |
| 10.08 to 10.80 | 0.0311 | 0.0145 | 0.0135 | 0.0027 | 0.0005 |
| 10.80 to 11.52 | 0.0192 | 0.0104 | 0.0075 | 0.0010 | 0.0004 |
| 11.52 to 12.23 | 0.0271 | 0.0140 | 0.0117 | 0.0011 | 0.0003 |
| 12.23 to 12.95 | 0.0278 | 0.0176 | 0.0094 | 0.0006 | 0.0002 |
| 12.95 to 13.67 | 0.0463 | 0.0368 | 0.0086 | 0.0005 | 0.0003 |
| 13.67 to 14.39 | 0.0589 | 0.0451 | 0.0130 | 0.0006 | 0.0002 |
| 14.39 to 15.11 | 0.0227 | 0.0181 | 0.0043 | 0.0002 | 0.0001 |
| 15.11 to 15.83 | 0.0017 | 0.0011 | 0.0006 | 0.0000 | 0.0000 |
| 15.83 to 16.55 | 0.0287 | 0.0223 | 0.0060 | 0.0002 | 0.0002 |
| 16.55 to 17.27 | 0.0454 | 0.0308 | 0.0140 | 0.0004 | 0.0002 |
| 17.27 to 17.99 | 0.0034 | 0.0026 | 0.0007 | 0.0000 | 0.0000 |
| 17.99 to 18.71 | 0.0568 | 0.0455 | 0.0110 | 0.0002 | 0.0001 |
| 18.71 to 19.43 | 0.0231 | 0.0193 | 0.0036 | 0.0001 | 0.0001 |
| 19.43 to 20.15 | 0.0278 | 0.0234 | 0.0041 | 0.0001 | 0.0001 |
| 20.15 to 20.87 | 0.0556 | 0.0504 | 0.0048 | 0.0003 | 0.0001 |
| 20.87 to 21.59 | 0.0556 | 0.0529 | 0.0021 | 0.0005 | 0.0001 |

#### Heat capacity and entropy

With x = hν/kT, a mode adds k·x²eˣ/(eˣ − 1)² to the heat capacity, k[x/(eˣ − 1) − ln(1 − e⁻ˣ)] to the entropy, and hν/2 + kT ln(1 − e⁻ˣ) to the free energy. These are averaged over the mesh, and given per atom. The mean square frequency is 70.22 THz², which corresponds to a Debye temperature of (h/k)·√(5⟨ν²⟩/3) = 519 K.

| T (K) | Free energy (meV) | Energy (meV) | Entropy (k) | Cv (k) | Cv (J/(g K)) |
| --- | --- | --- | --- | --- | --- |
| 0 | 40.90 | 40.90 | 0.0000 | 0.0000 | 0.0000 |
| 30 | 40.75 | 41.26 | 0.1960 | 0.4287 | 0.0634 |
| 40 | 40.52 | 41.73 | 0.3526 | 0.6705 | 0.0992 |
| 50 | 40.14 | 42.41 | 0.5270 | 0.8984 | 0.1330 |
| 75 | 38.51 | 44.88 | 0.9851 | 1.3681 | 0.2025 |
| 100 | 35.91 | 48.21 | 1.4275 | 1.7049 | 0.2523 |
| 125 | 32.39 | 52.16 | 1.8355 | 1.9483 | 0.2883 |
| 150 | 28.03 | 56.56 | 2.2076 | 2.1304 | 0.3153 |
| 200 | 17.07 | 66.33 | 2.8578 | 2.3823 | 0.3526 |
| 250 | 3.54 | 76.96 | 3.4080 | 2.5444 | 0.3766 |
| 300 | −12.19 | 88.18 | 3.8822 | 2.6535 | 0.3927 |
| 350 | −29.83 | 99.78 | 4.2973 | 2.7295 | 0.4040 |
| 400 | −49.15 | 111.67 | 4.6655 | 2.7840 | 0.4120 |
| 450 | −69.98 | 123.75 | 4.9958 | 2.8240 | 0.4179 |
| 500 | −92.16 | 135.99 | 5.2950 | 2.8542 | 0.4224 |
| 600 | −140.11 | 160.78 | 5.8194 | 2.8957 | 0.4285 |
| 700 | −192.23 | 185.85 | 6.2678 | 2.9219 | 0.4324 |
| 800 | −247.97 | 211.11 | 6.6592 | 2.9394 | 0.4350 |
| 900 | −306.88 | 236.50 | 7.0062 | 2.9517 | 0.4368 |
| 1000 | −368.61 | 261.97 | 7.3177 | 2.9607 | 0.4382 |

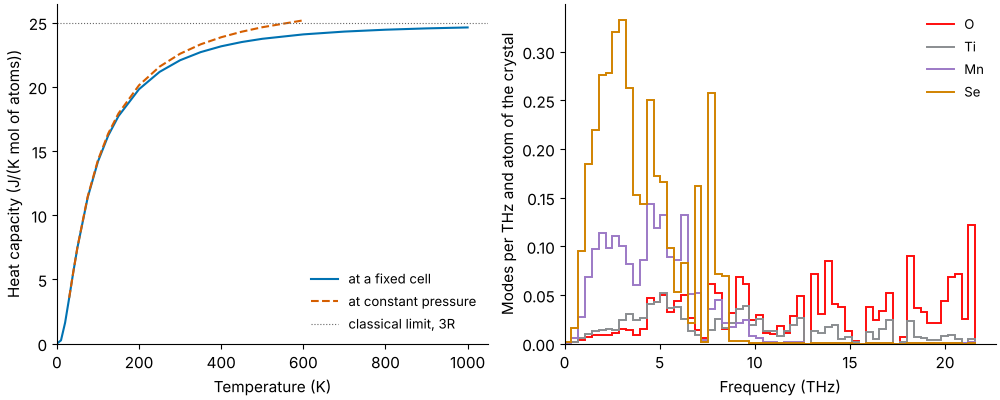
The lattice's heat capacity in S18 (left), and the density of the phonons from which it comes, divided among the elements by their shares of each mode's kinetic energy (right). The curve at constant pressure ends before the strain from warming passes 1.7% in the mean or 3% in one direction.

#### Stiffness

The cell was strained by ±0.6% in each of the six Voigt directions, with shears as engineering strains, and its atoms were relaxed each time. x, y and z are the Cartesian axes in which the conventional cell's unit vectors are a = (1.000, 0.000, 0.000), b = (0.260, 0.966, 0.000), c = (0.067, 0.218, 0.974). Stresses are in GPa, and positive in tension.

| Strain | xx | yy | zz | yz | xz | xy | Energy (meV/atom) | Largest shift (Å) |
| --- | --- | --- | --- | --- | --- | --- | --- | --- |
| +xx | 0.514 | 0.189 | 0.257 | 0.001 | −0.013 | −0.016 | 0.184 | 0.016 |
| −xx | −0.539 | −0.203 | −0.272 | −0.005 | 0.006 | 0.019 | 0.192 | 0.017 |
| +yy | 0.192 | 0.411 | 0.171 | 0.007 | 0.009 | 0.004 | 0.149 | 0.016 |
| −yy | −0.201 | −0.429 | −0.181 | −0.008 | −0.009 | −0.005 | 0.154 | 0.015 |
| +zz | 0.265 | 0.178 | 0.705 | 0.061 | −0.038 | 0.010 | 0.248 | 0.014 |
| −zz | −0.277 | −0.193 | −0.746 | −0.071 | 0.036 | −0.014 | 0.263 | 0.016 |
| +yz | 0.004 | 0.008 | 0.055 | 0.079 | −0.013 | −0.026 | 0.029 | 0.010 |
| −yz | −0.005 | −0.009 | −0.060 | −0.081 | 0.012 | 0.026 | 0.029 | 0.008 |
| +xz | −0.011 | 0.007 | −0.049 | −0.016 | 0.162 | 0.006 | 0.060 | 0.008 |
| −xz | 0.008 | −0.009 | 0.043 | 0.014 | −0.166 | −0.006 | 0.059 | 0.007 |
| +xy | −0.018 | 0.000 | −0.001 | −0.028 | 0.007 | 0.121 | 0.045 | 0.017 |
| −xy | 0.015 | −0.008 | −0.008 | 0.027 | −0.006 | −0.125 | 0.044 | 0.015 |

Each column of the stiffness is the difference between two such stresses over 0.012. So C₁₁ = (0.514 − (−0.539))/0.012 = 87.8 GPa. Making the matrix symmetric and giving it the relaxed structure's symmetry changes no entry by more than 0.8 GPa.

| C (GPa) | xx | yy | zz | yz | xz | xy |
| --- | --- | --- | --- | --- | --- | --- |
| xx | 87.8 | 32.7 | 44.6 | 0.6 | −1.6 | −2.8 |
| yy | 32.7 | 70.0 | 30.2 | 1.3 | 1.4 | 0.7 |
| zz | 44.6 | 30.2 | 120.9 | 10.3 | −6.9 | 1.3 |
| yz | 0.6 | 1.3 | 10.3 | 13.3 | −2.3 | −4.4 |
| xz | −1.6 | 1.4 | −6.9 | −2.3 | 27.3 | 1.1 |
| xy | −2.8 | 0.7 | 1.3 | −4.4 | 1.1 | 20.5 |

Its least eigenvalue is 9.9 GPa, so it resists every strain. Its inverse is the compliance S, and one over the sum of S's upper left nine entries is the static bulk modulus under even pressure, 50.8 GPa.

#### Grüneisen parameters

The force constants were calculated again in each of the twelve strained cells. A mode with eigenvector e and angular frequency ω then has γᵢ = −⟨e|∂D/∂εᵢ|e⟩/(2ω²) = −∂ln ω/∂εᵢ, where D is the dynamical matrix, and its volume parameter is the mean of γ along x, y and z. The optical modes at Γ are these. Modes within 0.005 THz share their mean. No separate long-range electric term is added to the phonons, so the splitting of longitudinal from transverse optical modes is missing at Γ and rough near it.

| Mode | THz | Mostly | γ xx | γ yy | γ zz | γ volume |
| --- | --- | --- | --- | --- | --- | --- |
| 4 | 1.05 | Se 70% | 3.35 | 13.45 | 11.09 | 9.29 |
| 5 | 1.20 | Se 58% | −0.78 | 3.81 | 3.41 | 2.14 |
| 6 | 1.22 | Se 77% | −1.04 | −0.43 | 2.53 | 0.35 |
| 7 | 1.40 | Se 82% | 0.04 | 0.97 | 5.18 | 2.06 |
| 8 | 1.54 | Se 69% | 8.69 | 5.06 | −0.77 | 4.33 |
| 9 | 1.60 | Se 64% | 0.06 | 3.14 | −1.30 | 0.63 |
| 10 | 1.67 | Se 69% | 1.64 | 2.32 | 0.84 | 1.60 |
| 11 | 1.77 | Se 56% | 5.01 | 2.83 | −2.00 | 1.95 |
| 12 | 1.81 | Se 65% | 4.40 | 5.01 | 5.38 | 4.93 |
| 13 | 1.89 | Se 57% | 2.82 | 2.71 | −0.43 | 1.70 |
| 14 | 2.05 | Se 62% | 0.49 | 0.22 | 1.51 | 0.74 |
| 15 | 2.13 | Se 65% | 0.35 | 1.50 | 0.29 | 0.71 |
| 16 | 2.16 | Se 66% | 1.27 | 1.48 | 2.03 | 1.59 |
| 17 | 2.17 | Se 78% | 2.08 | 0.65 | 1.31 | 1.35 |
| 18 | 2.22 | Se 62% | 1.83 | 1.28 | 0.30 | 1.13 |
| 19 | 2.31 | Se 82% | 0.07 | 0.90 | 2.98 | 1.32 |
| 20 | 2.39 | Se 63% | 3.03 | 1.26 | −0.06 | 1.41 |
| 21 | 2.42 | Se 59% | 1.55 | 2.27 | 0.98 | 1.60 |
| 22 | 2.51 | Se 72% | 1.16 | 1.14 | 1.52 | 1.27 |
| 23 | 2.55 | Se 81% | 3.06 | 0.79 | 0.35 | 1.40 |
| 24 | 2.63 | Se 61% | 0.73 | 0.43 | 0.67 | 0.61 |
| 25 | 2.64 | Se 70% | 1.55 | 0.65 | 1.15 | 1.12 |
| 26 | 2.86 | Se 60% | 0.73 | 0.82 | 1.16 | 0.91 |
| 27 | 2.95 | Se 70% | 1.87 | 0.88 | 0.62 | 1.13 |
| 28 | 3.00 | Se 68% | 0.87 | 1.43 | 1.94 | 1.41 |
| 29 | 3.07 | Se 66% | 1.03 | 1.12 | 0.68 | 0.94 |
| 30 | 3.10 | Se 71% | 0.40 | 0.79 | 0.84 | 0.68 |
| 31 | 3.13 | Se 84% | 1.48 | 2.43 | 2.58 | 2.17 |
| 32 | 3.21 | Se 59% | 2.09 | 1.12 | 1.13 | 1.44 |
| 33 | 3.27 | Se 75% | 2.13 | 1.36 | 1.42 | 1.64 |
| 34 | 3.31 | Se 74% | 1.32 | 0.92 | 1.25 | 1.16 |
| 35 | 3.37 | Se 63% | 0.52 | 1.13 | 1.10 | 0.92 |
| 36 | 3.41 | Se 72% | 1.76 | 1.08 | 1.84 | 1.56 |
| 37 | 3.53 | Se 73% | 0.65 | 1.37 | 1.61 | 1.21 |
| 38 | 3.65 | Se 76% | 1.83 | 0.95 | −0.18 | 0.86 |
| 39 | 3.66 | Se 61% | 0.90 | 1.02 | 2.42 | 1.44 |
| 40 | 3.85 | Se 83% | 0.72 | 1.48 | 1.71 | 1.30 |
| 41 | 3.99 | Se 54% | 0.65 | 1.03 | 3.01 | 1.56 |
| 42 | 4.12 | Se 64% | 0.85 | 0.97 | 2.20 | 1.34 |
| 43 | 4.14 | Se 45% | 1.24 | 1.09 | 1.85 | 1.40 |
| 44 | 4.24 | Mn 43% | 2.05 | 1.13 | 1.66 | 1.61 |
| 45 | 4.40 | Mn 51% | 1.53 | 1.32 | 2.54 | 1.79 |
| 46 | 4.41 | Se 46% | 0.86 | 0.94 | 0.15 | 0.65 |
| 47 | 4.49 | Se 57% | 1.65 | 2.10 | 1.30 | 1.68 |
| 48 | 4.54 | Se 47% | 1.66 | 1.48 | 1.83 | 1.66 |
| 49 | 4.56 | Se 64% | 1.25 | 0.81 | 1.95 | 1.33 |
| 50 | 4.61 | Se 56% | 1.14 | 1.33 | 2.11 | 1.53 |
| 51 | 4.68 | Se 49% | 1.08 | 1.15 | 0.84 | 1.02 |
| 52 | 4.77 | Se 67% | 1.94 | 2.08 | 2.22 | 2.08 |
| 53 | 4.89 | Se 52% | 1.15 | 1.15 | 1.64 | 1.31 |
| 54 | 4.95 | Se 44% | 0.14 | 0.49 | 0.82 | 0.48 |
| 55 | 4.98 | Mn 44% | 1.06 | 1.48 | 2.53 | 1.69 |
| 56 | 5.05 | Se 40% | 1.23 | 1.02 | 0.77 | 1.01 |
| 57 | 5.26 | Se 50% | 1.58 | 1.37 | 3.56 | 2.17 |
| 58 | 5.30 | Se 41% | 1.00 | 0.87 | 2.09 | 1.32 |
| 59 | 5.37 | Mn 48% | 1.70 | 0.98 | 2.54 | 1.74 |
| 60 | 5.39 | Se 36% | 0.60 | 1.06 | 0.42 | 0.69 |
| 61 | 5.40 | Se 40% | 0.62 | 1.03 | 0.49 | 0.71 |
| 62 | 5.47 | Se 57% | 1.43 | 1.81 | 2.74 | 1.99 |
| 63 | 5.67 | Ti 32% | 1.27 | 0.46 | 0.77 | 0.84 |
| 64 | 5.85 | Mn 38% | 1.01 | 0.79 | 1.17 | 0.99 |
| 65 | 5.97 | Mn 39% | 0.26 | 0.92 | 1.17 | 0.78 |
| 66 | 5.97 | Mn 55% | 0.26 | 0.92 | 1.17 | 0.78 |
| 67 | 6.10 | O 42% | 0.13 | 0.30 | 0.74 | 0.39 |
| 68 | 6.20 | Mn 62% | 0.57 | 1.29 | 1.01 | 0.96 |
| 69 | 6.33 | Se 45% | 0.17 | 0.90 | 2.01 | 1.03 |
| 70 | 6.46 | Mn 33% | −0.38 | 0.54 | 0.34 | 0.17 |
| 71 | 6.70 | Mn 39% | 0.72 | 0.35 | 0.03 | 0.37 |
| 72 | 6.92 | Mn 57% | 1.39 | 0.45 | 0.27 | 0.71 |
| 73 | 7.00 | Se 49% | 0.82 | 0.51 | 0.17 | 0.50 |
| 74 | 7.13 | Se 87% | −0.13 | 0.31 | 0.29 | 0.16 |
| 75 | 7.16 | Se 65% | 0.47 | 0.40 | 0.14 | 0.33 |
| 76 | 7.53 | O 41% | 0.13 | 0.67 | 0.20 | 0.33 |
| 77 | 7.60 | Se 97% | −0.13 | −0.39 | 0.49 | −0.01 |
| 78 | 7.74 | Se 43% | −0.20 | −0.07 | 0.33 | 0.02 |
| 79 | 7.86 | Se 63% | −0.15 | 0.07 | 0.29 | 0.07 |
| 80 | 7.87 | Se 97% | 0.05 | −0.10 | 0.39 | 0.11 |
| 81 | 7.88 | Se 92% | 0.05 | −0.10 | 0.39 | 0.11 |
| 82 | 8.12 | Mn 40% | 0.95 | 0.87 | 0.24 | 0.69 |
| 83 | 8.13 | O 53% | 0.25 | 0.45 | 0.47 | 0.39 |
| 84 | 8.31 | Se 91% | 0.43 | −0.09 | 0.38 | 0.24 |
| 85 | 8.90 | O 50% | 0.63 | 0.62 | 0.09 | 0.45 |
| 86 | 9.19 | O 74% | −0.03 | 0.32 | 0.34 | 0.21 |
| 87 | 9.23 | Ti 68% | 0.45 | 0.27 | 0.85 | 0.52 |
| 88 | 9.42 | O 51% | 0.85 | 0.03 | 0.42 | 0.43 |
| 89 | 9.55 | O 53% | 0.60 | 0.40 | 0.40 | 0.47 |
| 90 | 10.65 | Ti 49% | 0.35 | 0.27 | 1.14 | 0.59 |
| 91 | 10.93 | Ti 53% | 0.32 | 0.28 | 0.95 | 0.52 |
| 92 | 11.10 | O 70% | 0.90 | 0.88 | 1.54 | 1.10 |
| 93 | 12.30 | O 70% | 0.59 | 0.71 | 2.37 | 1.22 |
| 94 | 13.20 | O 90% | 1.01 | 0.69 | 1.20 | 0.97 |
| 95 | 13.75 | O 94% | 0.64 | 0.61 | 1.48 | 0.91 |
| 96 | 14.22 | Ti 55% | 0.21 | 0.18 | 0.16 | 0.18 |
| 97 | 14.46 | O 86% | 0.80 | 0.61 | 1.02 | 0.81 |
| 98 | 16.16 | O 93% | 0.48 | 0.61 | 1.21 | 0.77 |
| 99 | 16.99 | O 59% | 0.06 | 0.49 | 1.58 | 0.71 |
| 100 | 17.08 | O 64% | 0.78 | 0.59 | 0.87 | 0.75 |
| 101 | 17.91 | O 77% | 0.65 | 0.44 | 0.52 | 0.53 |
| 102 | 18.49 | O 83% | 0.70 | 0.28 | 0.36 | 0.44 |
| 103 | 18.73 | O 84% | 0.63 | 0.26 | 0.43 | 0.44 |
| 104 | 19.82 | O 87% | 0.52 | 0.21 | 0.43 | 0.39 |
| 105 | 20.19 | O 87% | 0.60 | 0.49 | 0.23 | 0.44 |
| 106 | 20.67 | O 94% | 0.35 | 0.48 | 0.43 | 0.42 |
| 107 | 21.31 | O 95% | 0.77 | 0.35 | 0.32 | 0.48 |
| 108 | 21.58 | O 95% | 0.69 | 0.34 | 0.32 | 0.45 |

Over the whole mesh, with the branches numbered by frequency at each wave vector:

| Branch | Range (THz) | Mean γ | Its standard deviation | Heat capacity at 300 K (k) | Mostly |
| --- | --- | --- | --- | --- | --- |
| 1 | 0.20 to 1.04 | 4.35 | 2.68 | 0.998 | Se 73% |
| 2 | 0.26 to 1.30 | 2.37 | 1.05 | 0.998 | Se 69% |
| 3 | 0.44 to 1.36 | 2.79 | 1.25 | 0.997 | Se 68% |
| 4 | 1.02 to 1.49 | 2.98 | 1.84 | 0.997 | Se 66% |
| 5 | 1.10 to 1.51 | 2.26 | 1.01 | 0.996 | Se 67% |
| 6 | 1.15 to 1.58 | 2.14 | 0.89 | 0.996 | Se 70% |
| 7 | 1.37 to 1.64 | 1.92 | 0.83 | 0.995 | Se 70% |
| 8 | 1.42 to 1.78 | 1.84 | 0.79 | 0.995 | Se 66% |
| 9 | 1.50 to 1.83 | 2.12 | 0.71 | 0.994 | Se 61% |
| 10 | 1.64 to 1.88 | 1.90 | 0.64 | 0.993 | Se 63% |
| 11 | 1.69 to 1.96 | 1.60 | 0.61 | 0.993 | Se 64% |
| 12 | 1.79 to 2.00 | 1.56 | 0.58 | 0.992 | Se 64% |
| 13 | 1.85 to 2.06 | 1.58 | 0.60 | 0.992 | Se 66% |
| 14 | 1.93 to 2.12 | 1.53 | 0.45 | 0.991 | Se 69% |
| 15 | 2.00 to 2.21 | 1.59 | 0.47 | 0.991 | Se 71% |
| 16 | 2.09 to 2.30 | 1.51 | 0.51 | 0.990 | Se 68% |
| 17 | 2.16 to 2.31 | 1.49 | 0.46 | 0.989 | Se 70% |
| 18 | 2.24 to 2.38 | 1.42 | 0.43 | 0.989 | Se 71% |
| 19 | 2.29 to 2.46 | 1.44 | 0.44 | 0.988 | Se 70% |
| 20 | 2.35 to 2.55 | 1.43 | 0.37 | 0.987 | Se 70% |
| 21 | 2.41 to 2.62 | 1.45 | 0.30 | 0.987 | Se 69% |
| 22 | 2.50 to 2.68 | 1.47 | 0.30 | 0.986 | Se 69% |
| 23 | 2.55 to 2.76 | 1.45 | 0.33 | 0.985 | Se 69% |
| 24 | 2.61 to 2.81 | 1.37 | 0.30 | 0.984 | Se 70% |
| 25 | 2.65 to 2.87 | 1.37 | 0.26 | 0.984 | Se 71% |
| 26 | 2.72 to 2.93 | 1.38 | 0.27 | 0.983 | Se 70% |
| 27 | 2.75 to 2.97 | 1.36 | 0.24 | 0.982 | Se 72% |
| 28 | 2.85 to 3.04 | 1.23 | 0.24 | 0.982 | Se 71% |
| 29 | 2.91 to 3.10 | 1.18 | 0.24 | 0.981 | Se 71% |
| 30 | 2.94 to 3.15 | 1.18 | 0.24 | 0.980 | Se 72% |
| 31 | 3.03 to 3.21 | 1.17 | 0.28 | 0.979 | Se 70% |
| 32 | 3.10 to 3.27 | 1.21 | 0.26 | 0.979 | Se 70% |
| 33 | 3.16 to 3.32 | 1.17 | 0.29 | 0.978 | Se 68% |
| 34 | 3.19 to 3.40 | 1.08 | 0.26 | 0.977 | Se 69% |
| 35 | 3.26 to 3.42 | 1.09 | 0.23 | 0.976 | Se 67% |
| 36 | 3.32 to 3.53 | 1.16 | 0.19 | 0.975 | Se 66% |
| 37 | 3.41 to 3.58 | 1.13 | 0.18 | 0.974 | Se 67% |
| 38 | 3.50 to 3.67 | 1.04 | 0.20 | 0.973 | Se 67% |
| 39 | 3.60 to 3.79 | 1.10 | 0.22 | 0.971 | Se 66% |
| 40 | 3.68 to 3.96 | 1.34 | 0.26 | 0.970 | Se 64% |
| 41 | 3.78 to 4.04 | 1.44 | 0.26 | 0.968 | Se 54% |
| 42 | 3.96 to 4.19 | 1.22 | 0.22 | 0.965 | Se 57% |
| 43 | 4.11 to 4.26 | 1.46 | 0.22 | 0.963 | Se 51% |
| 44 | 4.19 to 4.33 | 1.49 | 0.25 | 0.962 | Se 51% |
| 45 | 4.27 to 4.41 | 1.45 | 0.43 | 0.961 | Se 49% |
| 46 | 4.32 to 4.47 | 1.38 | 0.35 | 0.960 | Se 51% |
| 47 | 4.38 to 4.53 | 1.36 | 0.35 | 0.959 | Se 50% |
| 48 | 4.43 to 4.56 | 1.43 | 0.25 | 0.958 | Se 53% |
| 49 | 4.46 to 4.65 | 1.49 | 0.23 | 0.957 | Se 54% |
| 50 | 4.57 to 4.70 | 1.54 | 0.27 | 0.956 | Se 54% |
| 51 | 4.62 to 4.77 | 1.43 | 0.28 | 0.955 | Se 51% |
| 52 | 4.68 to 4.84 | 1.42 | 0.34 | 0.953 | Se 51% |
| 53 | 4.71 to 4.92 | 1.28 | 0.36 | 0.952 | Se 48% |
| 54 | 4.78 to 4.99 | 1.19 | 0.25 | 0.951 | Se 42% |
| 55 | 4.86 to 5.06 | 1.20 | 0.17 | 0.949 | Se 42% |
| 56 | 4.93 to 5.13 | 1.16 | 0.21 | 0.947 | Se 42% |
| 57 | 5.01 to 5.26 | 1.27 | 0.31 | 0.946 | Se 39% |
| 58 | 5.08 to 5.31 | 1.46 | 0.37 | 0.944 | Se 42% |
| 59 | 5.16 to 5.36 | 1.32 | 0.47 | 0.943 | Se 42% |
| 60 | 5.24 to 5.41 | 1.23 | 0.47 | 0.941 | Se 42% |
| 61 | 5.28 to 5.49 | 1.40 | 0.32 | 0.940 | Se 44% |
| 62 | 5.35 to 5.57 | 1.43 | 0.24 | 0.938 | Se 44% |
| 63 | 5.46 to 5.72 | 1.01 | 0.26 | 0.936 | Se 35% |
| 64 | 5.57 to 5.85 | 0.96 | 0.17 | 0.934 | Mn 37% |
| 65 | 5.68 to 5.97 | 0.99 | 0.16 | 0.930 | Mn 40% |
| 66 | 5.85 to 6.07 | 0.66 | 0.14 | 0.928 | Mn 38% |
| 67 | 6.02 to 6.21 | 0.58 | 0.13 | 0.924 | Mn 41% |
| 68 | 6.08 to 6.26 | 0.70 | 0.18 | 0.922 | Mn 49% |
| 69 | 6.20 to 6.39 | 0.81 | 0.24 | 0.920 | Mn 48% |
| 70 | 6.26 to 6.46 | 0.58 | 0.26 | 0.918 | Mn 43% |
| 71 | 6.33 to 6.73 | 0.46 | 0.19 | 0.915 | Mn 38% |
| 72 | 6.58 to 6.95 | 0.65 | 0.08 | 0.907 | Mn 54% |
| 73 | 6.76 to 7.03 | 0.61 | 0.06 | 0.905 | Mn 52% |
| 74 | 7.07 to 7.15 | 0.13 | 0.02 | 0.899 | Se 92% |
| 75 | 7.11 to 7.18 | 0.15 | 0.03 | 0.898 | Se 91% |
| 76 | 7.50 to 7.71 | 0.12 | 0.14 | 0.885 | Se 62% |
| 77 | 7.60 to 7.79 | 0.15 | 0.11 | 0.882 | Se 73% |
| 78 | 7.73 to 7.86 | 0.09 | 0.08 | 0.880 | Se 67% |
| 79 | 7.77 to 7.93 | 0.16 | 0.15 | 0.879 | Se 66% |
| 80 | 7.83 to 8.00 | 0.19 | 0.12 | 0.877 | Se 61% |
| 81 | 7.88 to 8.08 | 0.17 | 0.13 | 0.875 | Se 74% |
| 82 | 8.05 to 8.21 | 0.53 | 0.13 | 0.870 | Mn 32% |
| 83 | 8.08 to 8.32 | 0.38 | 0.11 | 0.867 | Se 51% |
| 84 | 8.30 to 8.51 | 0.49 | 0.18 | 0.863 | Se 44% |
| 85 | 8.72 to 9.05 | 0.54 | 0.07 | 0.847 | O 42% |
| 86 | 8.98 to 9.25 | 0.20 | 0.07 | 0.840 | O 65% |
| 87 | 9.20 to 9.46 | 0.52 | 0.17 | 0.833 | O 43% |
| 88 | 9.36 to 9.62 | 0.49 | 0.12 | 0.829 | O 48% |
| 89 | 9.56 to 10.12 | 0.34 | 0.11 | 0.815 | O 48% |
| 90 | 10.09 to 10.64 | 0.33 | 0.09 | 0.799 | O 46% |
| 91 | 11.00 to 12.03 | 0.72 | 0.14 | 0.759 | Ti 52% |
| 92 | 11.18 to 12.29 | 1.09 | 0.02 | 0.749 | O 64% |
| 93 | 12.29 to 13.08 | 1.02 | 0.22 | 0.722 | O 69% |
| 94 | 13.17 to 13.41 | 0.87 | 0.06 | 0.697 | O 85% |
| 95 | 13.58 to 13.85 | 0.78 | 0.20 | 0.679 | O 86% |
| 96 | 13.88 to 14.18 | 0.47 | 0.35 | 0.669 | O 62% |
| 97 | 14.32 to 14.45 | 0.80 | 0.04 | 0.654 | O 86% |
| 98 | 14.98 to 16.20 | 0.68 | 0.04 | 0.604 | O 71% |
| 99 | 16.35 to 16.86 | 0.70 | 0.02 | 0.574 | O 73% |
| 100 | 17.01 to 17.17 | 0.71 | 0.01 | 0.555 | O 68% |
| 101 | 17.90 to 18.33 | 0.53 | 0.02 | 0.518 | O 78% |
| 102 | 18.25 to 18.48 | 0.49 | 0.03 | 0.511 | O 81% |
| 103 | 18.61 to 19.23 | 0.43 | 0.01 | 0.490 | O 84% |
| 104 | 19.70 to 20.08 | 0.38 | 0.01 | 0.459 | O 84% |
| 105 | 20.15 to 20.38 | 0.44 | 0.01 | 0.446 | O 88% |
| 106 | 20.66 to 20.74 | 0.43 | 0.01 | 0.431 | O 93% |
| 107 | 21.13 to 21.34 | 0.50 | 0.01 | 0.413 | O 95% |
| 108 | 21.37 to 21.59 | 0.46 | 0.01 | 0.405 | O 95% |

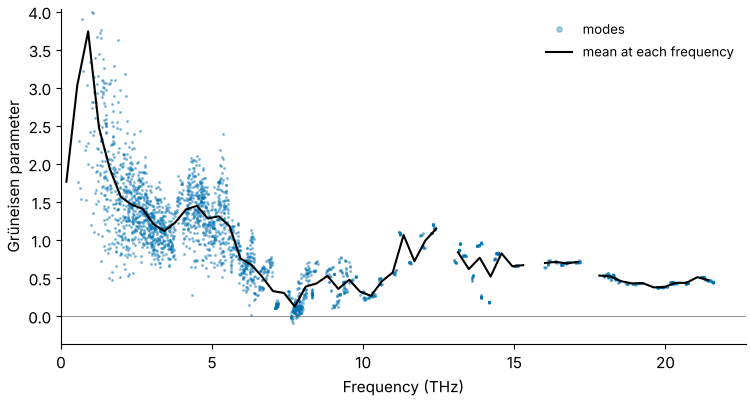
The volume Grüneisen parameters of 2,500 modes of S18 picked at random from the mesh, of which 20 lie outside the plot. A positive one softens as the crystal swells. Modes with a negative one hold 0.5% of the heat capacity at 300 K.

#### Expansion to first order

Warming at a fixed cell builds up a thermal pressure, positive in compression, whose slope with temperature is Σ c·γᵢ/V over the modes, where c is a mode's heat capacity. Letting the cell yield turns that into α = S·Σ c·γ/V. At 300 K, Cv = 2.6535 k per atom and V = 18.981 Å³ per atom, so Cv/V = 1.9302 MPa/K.

| Direction | γ, weighted by heat capacity | Thermal pressure's slope (MPa/K) | α (10⁻⁶/K) |
| --- | --- | --- | --- |
| xx | 1.081 | 2.086 | 13.99 |
| yy | 1.145 | 2.210 | 20.47 |
| zz | 1.269 | 2.449 | 6.57 |
| yz | 0.294 | 0.567 | 50.50 |
| xz | 0.251 | 0.484 | 21.99 |
| xy | 0.266 | 0.514 | 35.61 |

The first three add up to a volume coefficient of 41.0×10⁻⁶/K, and the shears are engineering strains. The tensor's principal values are −12.9, 2.6, 51.3×10⁻⁶/K. Zero-point motion alone swells the static cell by 0.48% in volume. The heat capacity at constant pressure adds T·V·α·C·α, which is 0.0611 k per atom at 300 K.

| T (K) | γ = αBV/Cv | α along a (10⁻⁶/K) | along b | along c | α volume | Volume over the static one (%) | Cp (J/(K mol of atoms)) |
| --- | --- | --- | --- | --- | --- | --- | --- |
| 30 | 1.825 | 3.85 | 11.35 | 6.35 | 11.21 | 0.492 | 3.571 |
| 40 | 1.652 | 5.87 | 14.69 | 8.52 | 15.87 | 0.506 | 5.591 |
| 50 | 1.541 | 7.47 | 17.31 | 10.36 | 19.84 | 0.524 | 7.498 |
| 75 | 1.377 | 9.98 | 21.72 | 13.59 | 27.00 | 0.583 | 11.443 |
| 100 | 1.284 | 11.30 | 24.21 | 15.50 | 31.37 | 0.657 | 14.289 |
| 125 | 1.225 | 12.08 | 25.73 | 16.74 | 34.18 | 0.739 | 16.360 |
| 150 | 1.183 | 12.60 | 26.71 | 17.62 | 36.12 | 0.827 | 17.923 |
| 200 | 1.131 | 13.28 | 27.90 | 18.77 | 38.59 | 1.014 | 20.116 |
| 250 | 1.099 | 13.70 | 28.57 | 19.48 | 40.07 | 1.211 | 21.563 |
| 300 | 1.079 | 13.99 | 28.98 | 19.93 | 41.02 | 1.414 | 22.571 |
| 350 | 1.065 | 14.19 | 29.25 | 20.24 | 41.66 | 1.621 | 23.301 |
| 400 | 1.056 | 14.34 | 29.44 | 20.45 | 42.12 | 1.830 | 23.853 |
| 450 | 1.049 | 14.45 | 29.58 | 20.61 | 42.45 | 2.042 | 24.284 |
| 500 | 1.044 | 14.53 | 29.68 | 20.72 | 42.69 | 2.255 | 24.632 |
| 600 | 1.037 | 14.65 | 29.82 | 20.88 | 43.03 | 2.683 | 25.170 |

Under 30 K the mesh is too coarse for the few modes that count. By 700 K the strain from warming has passed 1.7% in the mean or 3% in one direction, and a theory of first order gives no value.

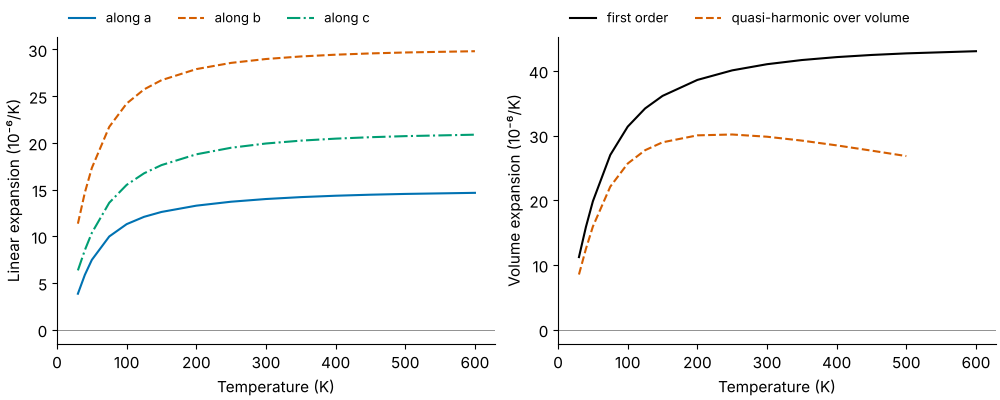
The coefficients of thermal expansion of S18, along the conventional cell's axes to first order (left) and of its volume (right). The first-order curves end before the strain from warming passes 1.7% in the mean or 3% in one direction. The quasi-harmonic curve ends where its least free energy leaves the volumes in the fit, or at 1,000 K.

#### The quasi-harmonic approximation over volume

At each of these volumes the cell's shape and the atoms were relaxed in the static potential, and the phonons were calculated again. Energies are in meV per atom, the static one being measured from the static minimum.

| Change (%) | Volume (Å³/atom) | Static energy | Static pressure (GPa) | Lowest mode (THz) | Mean (THz) | Phonons' free energy at 0 K | 300 K | 600 K | 900 K | In the fit |
| --- | --- | --- | --- | --- | --- | --- | --- | --- | --- | --- |
| −3.5 | 18.316 | 3.95 | 1.971 | 0.21 | 6.762 | 41.95 | −9.20 | −134.45 | −298.49 | no |
| −2.0 | 18.601 | 1.25 | 1.080 | 0.21 | 6.692 | 41.52 | −10.32 | −136.55 | −301.60 | yes |
| −1.0 | 18.791 | 0.31 | 0.524 | 0.20 | 6.644 | 41.22 | −11.19 | −138.20 | −304.04 | yes |
| 0.0 | 18.981 | 0.00 | −0.001 | 0.20 | 6.592 | 40.90 | −12.21 | −140.15 | −306.94 | yes |
| 1.0 | 19.171 | 0.29 | −0.492 | 0.21 | 6.552 | 40.65 | −12.79 | −141.23 | −308.53 | yes |
| 2.0 | 19.360 | 1.16 | −0.959 | 0.20 | 6.510 | 40.38 | −13.55 | −142.67 | −310.68 | yes |
| 3.5 | 19.645 | 3.44 | −1.606 | 0.24i | 6.444 | 39.98 | −14.82 | −145.06 | −314.21 | no |
| 5.0 | 19.930 | 6.80 | −2.158 | 0.19 | 6.413 | 39.78 | −15.26 | −145.92 | −315.49 | no |
| 7.0 | 20.309 | 12.68 | −2.779 | 0.18 | 6.364 | 39.48 | −16.31 | −147.93 | −318.49 | no |
| 9.5 | 20.784 | 21.86 | −3.414 | 0.17 | 6.304 | 39.11 | −17.56 | −150.33 | −322.05 | no |

Modes that are imaginary or under 0.1 THz are left out of the sums, and take their entropy with them. So the fit uses the longest run of volumes round the static one in which a real lowest mode keeps a third of its frequency, the share that is left out changes by under 0.05%, the cell relaxed, and the results lie on smooth curves.

The static energy is fitted by a third-order Birch–Murnaghan curve, which gives the calculated pressures within 0.01 GPa, and the phonons' free energy by a parabola, which misses it at 300 K by at most 0.105 meV per atom. Their sum F is least at the equilibrium volume. There B = V·∂²F/∂V², α = (∂s/∂V)/B with s the entropy, and Cp = Cv + T·V·B·α².

| T (K) | Volume (Å³/atom) | B (GPa) | α volume (10⁻⁶/K) | The same to first order | Cp (J/(K mol of atoms)) |
| --- | --- | --- | --- | --- | --- |
| 0 | 19.0686 | 51.4 | 0.0 | 0.0 | 0.000 |
| 50 | 19.0751 | 51.7 | 15.9 | 19.8 | 7.517 |
| 75 | 19.0844 | 52.0 | 22.1 | 27.0 | 11.442 |
| 100 | 19.0958 | 52.4 | 25.7 | 31.4 | 14.258 |
| 125 | 19.1087 | 52.8 | 27.7 | 34.2 | 16.298 |
| 150 | 19.1222 | 53.2 | 28.9 | 36.1 | 17.829 |
| 200 | 19.1504 | 54.1 | 30.0 | 38.6 | 19.956 |
| 250 | 19.1793 | 54.9 | 30.2 | 40.1 | 21.333 |
| 300 | 19.2081 | 55.8 | 29.8 | 41.0 | 22.265 |
| 350 | 19.2366 | 56.8 | 29.2 | 41.7 | 22.919 |
| 400 | 19.2643 | 57.7 | 28.5 | 42.1 | 23.390 |
| 450 | 19.2915 | 58.7 | 27.7 | 42.4 | 23.738 |
| 500 | 19.3177 | 59.6 | 26.8 | 42.7 | 24.002 |

By 600 K the least free energy has left the volumes in the fit, and no value is given.

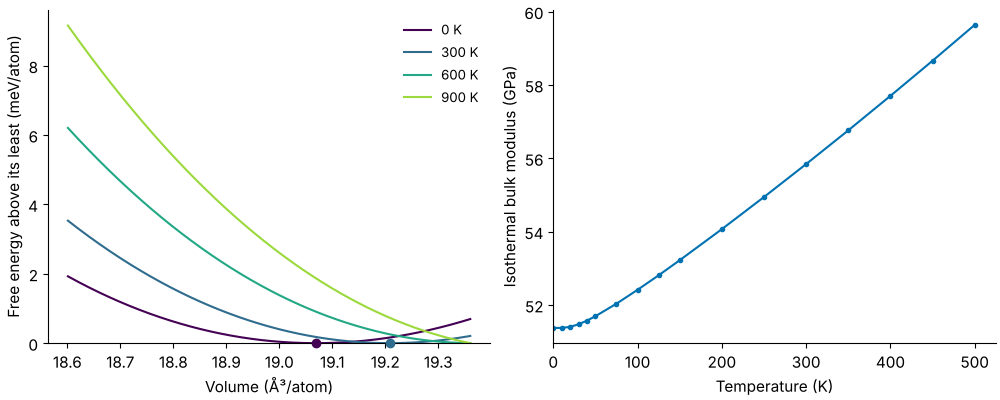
The fitted quasi-harmonic free energy of S18 against volume, each curve measured from its own lowest value, with a dot on each minimum that lies inside the range (left). The bulk modulus is the curvature at the minimum (right).

#### Error bars

The first-order calculation was repeated with a supercell of 1008 atoms, a mesh of 8×6×4 and strains of ±1.0%. Its lowest mode is 0.28 THz. At 300 K the two runs give the following.

| Run | α along a (10⁻⁶/K) | along b | along c | α volume | γ = αBV/Cv | Static B (GPa) | Cp (J/(K mol of atoms)) | Entropy (J/(K mol of atoms)) |
| --- | --- | --- | --- | --- | --- | --- | --- | --- |
| Main | 13.99 | 28.98 | 19.93 | 41.02 | 1.08 | 50.76 | 22.57 | 32.28 |
| Repeated | 15.05 | 24.82 | 13.19 | 40.77 | 1.08 | 50.91 | 22.44 | 32.23 |

The fit over volume was repeated without an outer volume.

| Fit | B (GPa) | α volume (10⁻⁶/K) |
| --- | --- | --- |
| All volumes | 55.84 | 29.81 |
| Without the smallest | 59.23 | 27.44 |

| Value | Source | Arithmetic | Change |
| --- | --- | --- | --- |
| Volume expansion, first order (10⁻⁶/K) | supercell, mesh and strain | 40.77 − 41.02 | −0.25 |
| Volume expansion, first order (10⁻⁶/K) | the two theories | 29.81 − 41.02 | −11.21 |
| Volume expansion, quasi-harmonic over volume (10⁻⁶/K) | the two theories | 41.02 − 29.81 | 11.21 |
| Volume expansion, quasi-harmonic over volume (10⁻⁶/K) | the fit's range | 27.44 − 29.81 | −2.37 |
| Grüneisen parameter, αBV/Cv | supercell, mesh and strain | 1.08 − 1.08 | 0.00 |
| Grüneisen parameter, αBV/Cv | the two theories | −11.21 × 0.0263, which is BV/Cv in 10⁶ K | −0.29 |
| Cp (J/(K mol of atoms)) | supercell, mesh and strain | 22.44 − 22.57 | −0.13 |
| Cp (J/(K mol of atoms)) | the expansion's bar | 2 × 11.21/66.82 × 0.51, which is Cp − Cv; 66.82 is the sum of the principal expansions without their signs | 0.17 |
| Vibrational entropy (J/(K mol of atoms)) | supercell, mesh and strain | 32.23 − 32.28 | −0.05 |
| Static bulk modulus (GPa) | supercell, mesh and strain | 50.91 − 50.76 | 0.15 |
| Bulk modulus, quasi-harmonic over volume (GPa) | the fit's range | 59.23 − 55.84 | 3.39 |

A value's bar is the root of the sum of the squares of its changes, and at least one in the last place that is printed.

### The polymorph's values

| At 300 K | Value | Error bar | The bar covers |
| --- | --- | --- | --- |
| Volume expansion, first order (10⁻⁶/K) | 41.0 | ±11.2 | supercell, mesh and strain; the two theories |
| Volume expansion, quasi-harmonic over volume (10⁻⁶/K) | 29.8 | ±11.5 | the two theories; the fit's range |
| Grüneisen parameter, αBV/Cv | 1.08 | ±0.29 | supercell, mesh and strain; the two theories |
| Cp (J/(K mol of atoms)) | 22.57 | ±0.21 | supercell, mesh and strain; the expansion's bar |
| Vibrational entropy (J/(K mol of atoms)) | 32.28 | ±0.05 | supercell, mesh and strain |
| Static bulk modulus (GPa) | 50.8 | ±0.1 | supercell, mesh and strain |
| Bulk modulus, quasi-harmonic over volume (GPa) | 55.8 | ±3.4 | the fit's range |
| Cp (J/(g K)) | 0.402 | ±0.004 | supercell, mesh and strain; the expansion's bar |
| Debye temperature of the hot limit, from the mean square frequency (K) | 519 | not calculated | nothing |

The linear expansion of S18 at 300 K, to first order and in 10⁻⁶/K, is:

| Run | Along a | Along b | Along c | Least principal value | Middle | Greatest |
| --- | --- | --- | --- | --- | --- | --- |
| Main | 14.0 | 29.0 | 19.9 | −12.9 | 2.6 | 51.3 |
| Repeated with other settings | 15.1 | 24.8 | 13.2 | −4.0 | 9.2 | 35.5 |

As a test, six supercells were drawn from the harmonic phonons' own distribution of displacements, with zero-point motion. This is the rms force that the harmonic constants miss in them, as a share of the whole, at the first of 100, 300 and 600 K where it passes 40%. The test's supercell is smaller than the phonons', and has harmonic constants of its own. A large share need not shift an element's mean frequency much.

| T (K) | All atoms of S18 | O | Ti | Mn | Se |
| --- | --- | --- | --- | --- | --- |
| 600 | 44% | 37% | 41% | 56% | 48% |

No bar covers anharmonicity beyond the quasi-harmonic level or the functional's error. The potential has no spins, so magnetic order, its heat capacity and its coupling to the lattice are left out. In S18 44% of the rms force at 600 K isn't harmonic, so its values at that temperature and above are rough. No separate long-range electric term is added to the phonons, so the splitting of longitudinal from transverse optical modes is missing at Γ and rough near it. Values above room temperature assume that the phase survives. The electrons' heat capacity is left out.

The quasi-harmonic bulk modulus rises on warming here, which is suspect. The scan over volume keeps the shape of least static energy at each volume, and not that of least free energy. In another structure, where that was tested by freeing all six strains, it had left the expansion above 300 K too low. So the quasi-harmonic values are rough, most of all when hot.

## Local structure and the atoms' vibrations of polymorph S18

The phonons here are calculated in the learned interatomic potential that was used for the structure search.

Total scattering and X-ray absorption fine structure see distances between atoms, blurred by vibration. Neighbours tend to move together, so the blur is less than their separate motions would give. For two atoms joined by the unit vector d, the mean square relative displacement is σ² = d·U₁·d + d·U₂·d − 2⟨(d·u₁)(d·u₂)⟩, where U is an atom's own mean square displacement and the last term is summed over all the phonons with their phases.

### Polymorph S18

The phonons are the learned potential's, from a supercell of 2340 atoms and a mesh of 10×8×6 wave vectors. Distances are those of its static structure, with no thermal expansion.

#### Near contacts

Each row is a set of contacts that symmetry makes equal, in the first shell of its two elements. Two elements are listed if their shortest distance is within 1.25 times the larger of their nearest-neighbour distances. A shell ends at the widest gap in their distances that begins within 1.35 times the shortest. σ² is in Å². The last column is the share of the two atoms' separate motion at 300 K that their moving together removes.

| Pair | Length (Å) | In the primitive cell | σ² at 20 K | σ² at 100 K | σ² at 200 K | σ² at 300 K | σ² at 450 K | σ² at 600 K | Correlation |
| --- | --- | --- | --- | --- | --- | --- | --- | --- | --- |
| Ti–O | 1.827 | 1 | 0.0025 | 0.0026 | 0.0029 | 0.0034 | 0.0043 | 0.0054 | 79% |
| Ti–O | 1.827 | 1 | 0.0025 | 0.0026 | 0.0029 | 0.0034 | 0.0043 | 0.0054 | 79% |
| Ti–O | 1.851 | 1 | 0.0026 | 0.0027 | 0.0030 | 0.0035 | 0.0044 | 0.0055 | 80% |
| Ti–O | 1.851 | 1 | 0.0026 | 0.0027 | 0.0030 | 0.0035 | 0.0044 | 0.0055 | 80% |
| Ti–O | 1.855 | 1 | 0.0027 | 0.0028 | 0.0032 | 0.0038 | 0.0049 | 0.0061 | 79% |
| Ti–O | 1.855 | 1 | 0.0026 | 0.0028 | 0.0032 | 0.0038 | 0.0049 | 0.0061 | 79% |
| Ti–O | 1.871 | 1 | 0.0028 | 0.0030 | 0.0035 | 0.0042 | 0.0054 | 0.0068 | 76% |
| Ti–O | 1.872 | 1 | 0.0028 | 0.0030 | 0.0035 | 0.0042 | 0.0055 | 0.0069 | 76% |
| Ti–O | 1.936 | 1 | 0.0031 | 0.0033 | 0.0040 | 0.0049 | 0.0065 | 0.0083 | 66% |
| Ti–O | 1.937 | 1 | 0.0031 | 0.0033 | 0.0040 | 0.0049 | 0.0065 | 0.0083 | 66% |
| Ti–O | 1.941 | 1 | 0.0032 | 0.0034 | 0.0041 | 0.0051 | 0.0068 | 0.0087 | 65% |
| Ti–O | 1.942 | 1 | 0.0032 | 0.0034 | 0.0041 | 0.0051 | 0.0068 | 0.0087 | 65% |
| Ti–O | 1.951 | 1 | 0.0032 | 0.0034 | 0.0041 | 0.0050 | 0.0067 | 0.0085 | 63% |
| Ti–O | 1.951 | 1 | 0.0032 | 0.0034 | 0.0041 | 0.0050 | 0.0067 | 0.0085 | 63% |
| Ti–O | 1.963 | 1 | 0.0033 | 0.0034 | 0.0041 | 0.0050 | 0.0067 | 0.0085 | 65% |
| Ti–O | 1.964 | 1 | 0.0033 | 0.0035 | 0.0041 | 0.0050 | 0.0067 | 0.0085 | 65% |
| Mn–O | 2.016 | 1 | 0.0032 | 0.0038 | 0.0050 | 0.0066 | 0.0091 | 0.0117 | 63% |
| Mn–O | 2.017 | 1 | 0.0032 | 0.0037 | 0.0050 | 0.0065 | 0.0089 | 0.0115 | 63% |
| Mn–O | 2.029 | 1 | 0.0029 | 0.0031 | 0.0037 | 0.0046 | 0.0061 | 0.0078 | 71% |
| Mn–O | 2.029 | 1 | 0.0029 | 0.0031 | 0.0037 | 0.0046 | 0.0061 | 0.0078 | 71% |
| Mn–O | 2.056 | 1 | 0.0032 | 0.0035 | 0.0043 | 0.0055 | 0.0074 | 0.0095 | 71% |
| Mn–O | 2.056 | 1 | 0.0032 | 0.0035 | 0.0043 | 0.0055 | 0.0074 | 0.0095 | 71% |
| Mn–O | 2.064 | 1 | 0.0033 | 0.0036 | 0.0045 | 0.0058 | 0.0079 | 0.0101 | 71% |
| Mn–O | 2.065 | 1 | 0.0033 | 0.0036 | 0.0045 | 0.0058 | 0.0079 | 0.0102 | 70% |
| Ti–Se | 2.649 | 1 | 0.0027 | 0.0033 | 0.0051 | 0.0071 | 0.0102 | 0.0135 | 63% |
| Ti–Se | 2.650 | 1 | 0.0027 | 0.0034 | 0.0051 | 0.0071 | 0.0103 | 0.0136 | 63% |
| Ti–Se | 2.666 | 1 | 0.0029 | 0.0038 | 0.0059 | 0.0084 | 0.0122 | 0.0161 | 61% |
| Ti–Se | 2.666 | 1 | 0.0029 | 0.0038 | 0.0060 | 0.0084 | 0.0122 | 0.0162 | 60% |
| Ti–Se | 2.782 | 1 | 0.0040 | 0.0064 | 0.0111 | 0.0161 | 0.0238 | 0.0316 | 32% |
| Ti–Se | 2.782 | 1 | 0.0040 | 0.0064 | 0.0111 | 0.0161 | 0.0238 | 0.0315 | 32% |
| Ti–Se | 2.889 | 1 | 0.0039 | 0.0063 | 0.0109 | 0.0158 | 0.0233 | 0.0309 | 30% |
| Ti–Se | 2.890 | 1 | 0.0039 | 0.0063 | 0.0109 | 0.0158 | 0.0234 | 0.0310 | 30% |
| Mn–Se | 2.523 | 1 | 0.0026 | 0.0033 | 0.0052 | 0.0072 | 0.0105 | 0.0139 | 69% |
| Mn–Se | 2.524 | 1 | 0.0026 | 0.0033 | 0.0051 | 0.0071 | 0.0104 | 0.0137 | 69% |
| Mn–Se | 2.534 | 1 | 0.0024 | 0.0028 | 0.0041 | 0.0056 | 0.0081 | 0.0107 | 75% |
| Mn–Se | 2.534 | 1 | 0.0024 | 0.0028 | 0.0041 | 0.0056 | 0.0081 | 0.0107 | 75% |
| Mn–Se | 2.554 | 1 | 0.0030 | 0.0041 | 0.0066 | 0.0094 | 0.0138 | 0.0183 | 60% |
| Mn–Se | 2.556 | 1 | 0.0030 | 0.0041 | 0.0065 | 0.0093 | 0.0136 | 0.0179 | 60% |
| Mn–Se | 2.616 | 1 | 0.0034 | 0.0046 | 0.0075 | 0.0108 | 0.0158 | 0.0209 | 62% |
| Mn–Se | 2.616 | 1 | 0.0033 | 0.0045 | 0.0074 | 0.0106 | 0.0156 | 0.0206 | 62% |
| Mn–Se | 2.641 | 1 | 0.0031 | 0.0038 | 0.0060 | 0.0086 | 0.0125 | 0.0165 | 59% |
| Mn–Se | 2.642 | 1 | 0.0029 | 0.0036 | 0.0057 | 0.0081 | 0.0118 | 0.0155 | 66% |
| Mn–Se | 2.642 | 1 | 0.0029 | 0.0036 | 0.0057 | 0.0081 | 0.0117 | 0.0155 | 66% |
| Mn–Se | 2.642 | 1 | 0.0031 | 0.0039 | 0.0061 | 0.0086 | 0.0125 | 0.0165 | 59% |
| Mn–Se | 2.644 | 1 | 0.0032 | 0.0043 | 0.0069 | 0.0098 | 0.0143 | 0.0190 | 65% |
| Mn–Se | 2.645 | 1 | 0.0032 | 0.0042 | 0.0068 | 0.0098 | 0.0143 | 0.0189 | 65% |
| Mn–Se | 2.648 | 1 | 0.0034 | 0.0045 | 0.0072 | 0.0104 | 0.0152 | 0.0201 | 80% |
| Mn–Se | 2.649 | 1 | 0.0034 | 0.0045 | 0.0073 | 0.0104 | 0.0152 | 0.0201 | 80% |
| Mn–Se | 2.663 | 1 | 0.0030 | 0.0037 | 0.0058 | 0.0081 | 0.0119 | 0.0157 | 75% |
| Mn–Se | 2.664 | 1 | 0.0030 | 0.0037 | 0.0058 | 0.0081 | 0.0119 | 0.0156 | 75% |
| Mn–Se | 2.684 | 1 | 0.0032 | 0.0044 | 0.0071 | 0.0101 | 0.0149 | 0.0196 | 63% |
| Mn–Se | 2.686 | 1 | 0.0032 | 0.0043 | 0.0070 | 0.0101 | 0.0147 | 0.0195 | 62% |
| Mn–Se | 2.692 | 1 | 0.0035 | 0.0046 | 0.0076 | 0.0109 | 0.0160 | 0.0211 | 57% |
| Mn–Se | 2.692 | 1 | 0.0035 | 0.0046 | 0.0076 | 0.0108 | 0.0159 | 0.0211 | 57% |
| Mn–Se | 2.702 | 1 | 0.0034 | 0.0047 | 0.0078 | 0.0111 | 0.0164 | 0.0217 | 49% |
| Mn–Se | 2.704 | 1 | 0.0035 | 0.0048 | 0.0078 | 0.0112 | 0.0165 | 0.0219 | 48% |
| Mn–Se | 2.719 | 1 | 0.0037 | 0.0051 | 0.0085 | 0.0122 | 0.0180 | 0.0238 | 65% |
| Mn–Se | 2.720 | 1 | 0.0037 | 0.0051 | 0.0085 | 0.0123 | 0.0181 | 0.0240 | 65% |
| Mn–Se | 2.723 | 1 | 0.0038 | 0.0054 | 0.0091 | 0.0132 | 0.0195 | 0.0258 | 66% |
| Mn–Se | 2.723 | 1 | 0.0038 | 0.0054 | 0.0092 | 0.0133 | 0.0195 | 0.0259 | 66% |
| Mn–Se | 2.765 | 1 | 0.0039 | 0.0056 | 0.0095 | 0.0138 | 0.0203 | 0.0269 | 37% |
| Mn–Se | 2.767 | 1 | 0.0039 | 0.0056 | 0.0096 | 0.0138 | 0.0204 | 0.0270 | 37% |
| Mn–Se | 2.944 | 1 | 0.0053 | 0.0105 | 0.0193 | 0.0284 | 0.0423 | 0.0562 | 37% |
| Mn–Se | 2.948 | 1 | 0.0053 | 0.0107 | 0.0196 | 0.0289 | 0.0430 | 0.0572 | 36% |
| Mn–Se | 3.003 | 1 | 0.0062 | 0.0130 | 0.0242 | 0.0357 | 0.0533 | 0.0709 | 2% |
| Mn–Se | 3.005 | 1 | 0.0072 | 0.0165 | 0.0313 | 0.0464 | 0.0692 | 0.0922 | −12% |
| Mn–Se | 3.006 | 1 | 0.0072 | 0.0166 | 0.0313 | 0.0465 | 0.0694 | 0.0923 | −12% |
| Mn–Se | 3.007 | 1 | 0.0062 | 0.0131 | 0.0244 | 0.0362 | 0.0539 | 0.0717 | 2% |
| Mn–Se | 3.183 | 1 | 0.0055 | 0.0111 | 0.0204 | 0.0301 | 0.0448 | 0.0595 | 3% |
| Mn–Se | 3.184 | 1 | 0.0054 | 0.0109 | 0.0202 | 0.0297 | 0.0443 | 0.0588 | 3% |
| Mn–Se | 3.265 | 1 | 0.0058 | 0.0120 | 0.0222 | 0.0328 | 0.0488 | 0.0649 | 13% |
| Mn–Se | 3.270 | 1 | 0.0057 | 0.0119 | 0.0220 | 0.0325 | 0.0484 | 0.0644 | 13% |
| Se–Se | 2.355 | 1 | 0.0017 | 0.0018 | 0.0024 | 0.0031 | 0.0044 | 0.0058 | 88% |
| Se–Se | 2.357 | 1 | 0.0017 | 0.0018 | 0.0024 | 0.0031 | 0.0044 | 0.0058 | 88% |
| Se–Se | 2.358 | 1 | 0.0017 | 0.0018 | 0.0024 | 0.0032 | 0.0045 | 0.0059 | 88% |
| Se–Se | 2.359 | 1 | 0.0017 | 0.0018 | 0.0024 | 0.0032 | 0.0045 | 0.0059 | 88% |
| Se–Se | 2.376 | 1 | 0.0016 | 0.0016 | 0.0021 | 0.0027 | 0.0038 | 0.0049 | 92% |
| Se–Se | 2.426 | 1 | 0.0018 | 0.0020 | 0.0028 | 0.0038 | 0.0055 | 0.0072 | 87% |
| Se–Se | 2.427 | 1 | 0.0018 | 0.0020 | 0.0028 | 0.0039 | 0.0055 | 0.0072 | 87% |

Where a shell is narrow, a measurement sees its thermal σ² and the static variance of its lengths added together. By kind, and split at any gap of over 0.2 Å, these are:

| Pair | Contacts in the primitive cell | Mean length (Å) | Static variance (Å²) | Thermal σ² at 20 K (Å²) | At 300 K | Range of lengths (Å) | Range of σ² at 300 K |
| --- | --- | --- | --- | --- | --- | --- | --- |
| Ti–O | 16 | 1.900 | 0.0025 | 0.0029 | 0.0044 | 1.827 to 1.964 | 0.0034 to 0.0051 |
| Mn–O | 8 | 2.042 | 0.0004 | 0.0031 | 0.0056 | 2.016 to 2.065 | 0.0046 to 0.0066 |
| Ti–Se | 8 | 2.747 | 0.0094 | 0.0034 | 0.0118 | 2.649 to 2.890 | 0.0071 to 0.0161 |
| Mn–Se | 40 | 2.758 | 0.0421 | 0.0039 | 0.0161 | 2.523 to 3.270 | 0.0056 to 0.0465 |
| Se–Se | 7 | 2.380 | 0.0009 | 0.0017 | 0.0033 | 2.355 to 2.427 | 0.0027 to 0.0039 |

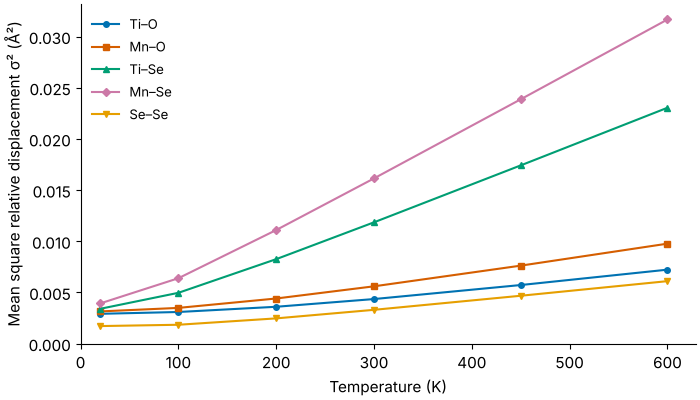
The mean σ² of each kind of near contact in S18. A stiff bond has a small value that rises slowly.

#### Pair distribution

Every pair within 13.5 Å adds a Gaussian of variance σ² at its distance. With ρᵢⱼ(r) the pairs of two elements per Å and per atom, each counted from both of its atoms, ρ the atoms per Å³ and w an element's weight, G(r) = Σ wᵢ·wⱼ·ρᵢⱼ(r)/(⟨w⟩²·r) − 4πr·ρ. Here ρ = 1/18.978. For X-rays w is taken as the atomic number, and for neutrons it is the natural element's scattering length in pymatgen's table. That length is negative for Mn and Ti, whose pairs with the other elements give negative peaks. At 300 K, in 1/Å²:

| r (Å) | X-rays | neutrons |
| --- | --- | --- |
| 1.20 | −0.79 | −0.79 |
| 1.30 | −0.86 | −0.86 |
| 1.40 | −0.93 | −0.93 |
| 1.50 | −0.99 | −0.99 |
| 1.60 | −1.06 | −1.06 |
| 1.70 | −1.10 | −1.26 |
| 1.80 | −0.82 | −3.19 |
| 1.90 | −0.58 | −4.86 |
| 2.00 | −0.71 | −4.56 |
| 2.10 | −1.09 | −2.93 |
| 2.20 | −1.39 | −1.59 |
| 2.30 | −0.54 | 0.93 |
| 2.40 | 0.52 | 3.00 |
| 2.50 | 0.35 | −2.13 |
| 2.60 | 1.48 | −6.57 |
| 2.70 | 1.47 | −6.42 |
| 2.80 | 0.25 | −3.20 |
| 2.90 | −0.31 | −0.18 |
| 3.00 | −0.84 | 0.78 |
| 3.10 | −0.93 | 0.77 |
| 3.20 | −0.76 | 1.80 |
| 3.30 | −0.43 | 3.68 |
| 3.40 | −0.02 | 5.02 |
| 3.50 | 0.52 | 5.69 |
| 3.60 | 0.95 | 5.78 |
| 3.70 | 1.03 | 4.81 |
| 3.80 | 1.12 | 3.52 |
| 3.90 | 1.23 | 2.25 |
| 4.00 | 1.26 | 0.57 |
| 4.10 | 1.08 | −0.73 |
| 4.20 | 0.53 | −1.30 |
| 4.30 | −0.08 | −1.24 |
| 4.40 | −0.25 | −1.46 |
| 4.50 | −0.30 | −2.65 |
| 4.60 | −0.48 | −3.85 |
| 4.70 | −0.63 | −4.39 |
| 4.80 | −0.87 | −4.09 |
| 4.90 | −1.05 | −3.20 |
| 5.00 | −0.88 | −2.20 |
| 5.10 | −0.47 | −0.93 |
| 5.20 | −0.11 | 0.92 |
| 5.30 | 0.04 | 2.33 |
| 5.40 | −0.11 | 1.88 |
| 5.50 | −0.34 | 0.73 |
| 5.60 | −0.47 | 0.80 |
| 5.70 | −0.53 | 1.54 |
| 5.80 | −0.47 | 1.50 |
| 5.90 | −0.32 | 0.44 |
| 6.00 | −0.11 | −0.90 |
| 6.10 | 0.11 | −1.81 |
| 6.20 | 0.38 | −1.85 |
| 6.30 | 0.62 | −1.07 |
| 6.40 | 0.65 | −0.11 |
| 6.50 | 0.52 | 0.90 |
| 6.60 | 0.50 | 2.24 |
| 6.70 | 0.81 | 3.84 |
| 6.80 | 1.26 | 5.15 |
| 6.90 | 1.34 | 4.91 |
| 7.00 | 0.86 | 2.85 |
| 7.10 | 0.22 | 0.48 |
| 7.20 | −0.22 | −1.24 |
| 7.30 | −0.39 | −2.41 |
| 7.40 | −0.35 | −3.00 |
| 7.50 | −0.35 | −2.97 |
| 7.60 | −0.56 | −2.47 |
| 7.70 | −0.90 | −1.88 |
| 7.80 | −1.08 | −1.86 |
| 7.90 | −0.93 | −2.43 |
| 8.00 | −0.57 | −2.51 |

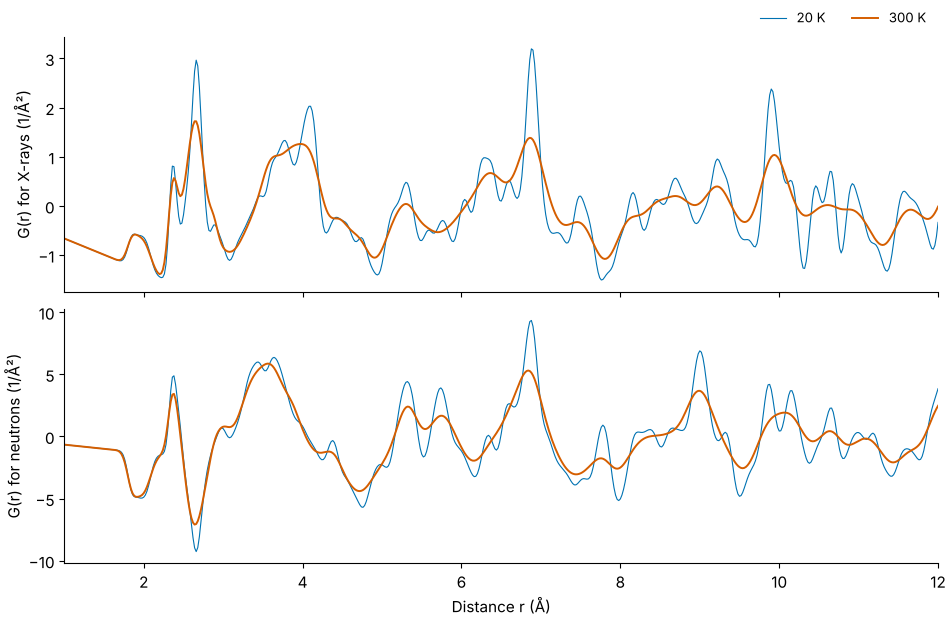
The reduced pair distribution function of S18 at 20 and 300 K, weighted for X-rays and for neutrons. The peaks' widths come from harmonic vibration alone, with no instrument's blur.

#### Kinetic energies and isotopes

An atom's kinetic energy K is half of its share of every mode's energy, and its mean force constant is its mass times its mean square angular frequency. K exceeds the classical 3kT/2 by an amount that, when hot, goes as the force constant over the mass, so among one element's sites the stiffest draws the heavy isotopes most. Modes too soft to count elsewhere are given their classical energy here. For a nominal isotope one unit heavier than the element's mean mass m, whether or not it has one, ln β = (K/kT − 3/2)/(m + 1), to first order in the mass. For the first site below at 300 K that is (53.276/25.852 − 1.5)/(16.00 + 1) = 32.99×10⁻³. Between two phases at equilibrium the difference of their 1000 ln β is the vibrational part of the fractionation, per thousand. In the heaviest elements the nucleus's size matters more.

| Element | Atoms | Nearest neighbour (Å) | K at 20 K (meV) | K at 300 K | K at 600 K | Force constant (N/m) | 1000 ln β at 300 K | At 600 K |
| --- | --- | --- | --- | --- | --- | --- | --- | --- |
| O | 1 | 1.855 | 39.613 | 53.276 | 85.429 | 206 | 32.99 | 8.96 |
| O | 1 | 1.851 | 39.185 | 53.158 | 85.374 | 205 | 32.72 | 8.90 |
| O | 1 | 1.827 | 39.688 | 53.464 | 85.564 | 210 | 33.42 | 9.11 |
| O | 1 | 1.872 | 40.206 | 53.473 | 85.531 | 209 | 33.44 | 9.07 |
| O | 1 | 1.851 | 39.189 | 53.160 | 85.376 | 205 | 32.73 | 8.90 |
| O | 1 | 1.855 | 39.623 | 53.287 | 85.436 | 206 | 33.02 | 8.97 |
| O | 1 | 1.871 | 40.199 | 53.470 | 85.530 | 209 | 33.43 | 9.07 |
| O | 1 | 1.827 | 39.662 | 53.443 | 85.551 | 210 | 33.37 | 9.10 |
| Ti | 1 | 1.827 | 27.766 | 46.900 | 81.878 | 336 | 6.43 | 1.71 |
| Ti | 1 | 1.851 | 26.782 | 46.338 | 81.562 | 311 | 5.98 | 1.59 |
| Ti | 1 | 1.851 | 26.787 | 46.340 | 81.563 | 311 | 5.99 | 1.59 |
| Ti | 1 | 1.827 | 27.757 | 46.893 | 81.874 | 335 | 6.42 | 1.71 |
| Mn | 1 | 2.065 | 13.637 | 40.668 | 78.515 | 84 | 1.31 | 0.33 |
| Mn | 1 | 2.029 | 14.117 | 40.958 | 78.668 | 98 | 1.51 | 0.38 |
| Mn | 1 | 2.017 | 15.855 | 41.364 | 78.874 | 116 | 1.79 | 0.46 |
| Mn | 1 | 2.056 | 13.183 | 40.616 | 78.490 | 82 | 1.27 | 0.32 |
| Mn | 1 | 2.056 | 13.182 | 40.615 | 78.490 | 82 | 1.27 | 0.32 |
| Mn | 1 | 2.016 | 15.889 | 41.376 | 78.880 | 116 | 1.80 | 0.46 |
| Mn | 1 | 2.029 | 14.126 | 40.958 | 78.668 | 98 | 1.51 | 0.38 |
| Mn | 1 | 2.064 | 13.648 | 40.673 | 78.518 | 84 | 1.31 | 0.33 |
| Se | 1 | 2.376 | 11.949 | 40.405 | 78.382 | 104 | 0.79 | 0.20 |
| Se | 1 | 2.357 | 12.036 | 40.338 | 78.345 | 99 | 0.75 | 0.19 |
| Se | 1 | 2.534 | 12.720 | 40.369 | 78.361 | 101 | 0.77 | 0.19 |
| Se | 1 | 2.524 | 12.064 | 40.248 | 78.300 | 94 | 0.71 | 0.18 |
| Se | 1 | 2.359 | 14.000 | 40.916 | 78.641 | 136 | 1.03 | 0.26 |
| Se | 1 | 2.355 | 11.947 | 40.324 | 78.339 | 98 | 0.75 | 0.19 |
| Se | 1 | 2.355 | 13.054 | 40.711 | 78.537 | 123 | 0.93 | 0.24 |
| Se | 1 | 2.556 | 11.192 | 40.075 | 78.212 | 82 | 0.63 | 0.16 |
| Se | 1 | 2.554 | 11.178 | 40.072 | 78.210 | 82 | 0.63 | 0.16 |
| Se | 1 | 2.359 | 12.283 | 40.386 | 78.370 | 102 | 0.78 | 0.20 |
| Se | 1 | 2.523 | 12.048 | 40.246 | 78.299 | 93 | 0.71 | 0.18 |
| Se | 1 | 2.534 | 12.702 | 40.364 | 78.359 | 101 | 0.77 | 0.19 |
| Se | 1 | 2.357 | 13.062 | 40.709 | 78.536 | 123 | 0.93 | 0.24 |
| Se | 1 | 2.358 | 12.278 | 40.389 | 78.372 | 103 | 0.78 | 0.20 |
| Se | 1 | 2.358 | 13.913 | 40.903 | 78.634 | 136 | 1.03 | 0.26 |
| Se | 1 | 2.376 | 11.952 | 40.405 | 78.382 | 104 | 0.79 | 0.20 |

### Limits

As a test, six supercells were drawn from the harmonic phonons' own distribution of displacements, with zero-point motion. This is the rms force that the harmonic constants miss in them, as a share of the whole, at the first of 100, 300 and 600 K where it passes 40%. The test's supercell is smaller than the phonons', and has harmonic constants of its own. A large share need not shift an element's mean frequency much.

| T (K) | All atoms of S18 | O | Ti | Mn | Se |
| --- | --- | --- | --- | --- | --- |
| 600 | 44% | 37% | 41% | 56% | 48% |

The motion is harmonic, so the peaks are symmetric. These values have no error bar of their own. The potential has no spins, so magnetic order, its heat capacity and its coupling to the lattice are left out. In S18 44% of the rms force at 600 K isn't harmonic, so its values at that temperature and above are rough. No separate long-range electric term is added to the phonons, so the splitting of longitudinal from transverse optical modes is missing at Γ and rough near it.
